# Simulated properties of SbWS4F, polymorph S27

The nominal charges in SbWS4F are Sb +3, W +6, S -2 and F -1. A structure search gave the polymorphs and their orderings their names. “The learned potential” is the interatomic potential of that search. These logs supplement a report on the compound, whose other calculations supply the inputs that aren't derived here.

S27, an ordered state, as relaxed in r²SCAN+rVV10 with no U, in fractional coordinates:
P1; a 5.495, b 9.455, c 17.773, α 84.9, β 89.9, γ 89.7
Sb 0.510 0.058 0.468
Sb 0.951 0.313 0.620
Sb 0.313 0.558 0.393
Sb 0.864 0.390 0.275
Sb 0.551 0.506 0.734
Sb 0.991 0.795 0.561
W 0.549 0.794 0.008
W 0.049 0.294 0.008
W 0.549 0.461 0.007
W 0.049 0.960 0.009
W 0.549 0.127 0.009
W 0.050 0.627 0.008
S 0.724 0.136 0.299
S 0.963 0.398 0.408
S 0.934 0.154 0.742
S 0.164 0.896 0.275
S 0.447 0.482 0.270
S 0.007 0.485 0.715
S 0.000 0.712 0.321
S 0.504 0.746 0.661
S 0.717 0.612 0.096
S 0.216 0.778 0.097
S 0.216 0.809 0.920
S 0.716 0.976 0.920
S 0.716 0.280 0.096
S 0.216 0.475 0.919
S 0.558 0.881 0.744
S 0.057 0.054 0.339
S 0.504 0.390 0.619
S 0.928 0.941 0.737
S 0.216 0.445 0.095
S 0.716 0.945 0.097
S 0.717 0.643 0.919
S 0.218 0.141 0.920
S 0.215 0.113 0.097
S 0.716 0.308 0.919
F 0.341 0.036 0.565
F 0.480 0.262 0.471
F 0.816 0.067 0.526
F 0.203 0.834 0.474
F 0.021 0.597 0.540
F 0.713 0.807 0.492
Sb has 3 S/F at 1.94–2.56 Å (uncounted ones from 2.61); W has 6 S at 2.39–2.41 Å; S–S contacts of 2.03–2.11 Å.
By those neighbours, the Sb polyhedra share corners and edges with one another and form isolated groups and chains; the W polyhedra share edges with one another and form sheets. All the bonds between cations and anions together form isolated groups, chains and sheets.

A calculation below may use another cell or other axes, or relax the structure again.

## Thermal expansion and heat capacity of polymorph S27

The phonons here are calculated in the learned interatomic potential that was used for the structure search.

A harmonic crystal doesn't expand. A real one does because its frequencies change with strain, so that straining it can lower the phonons' free energy at the cost of some elastic energy. Two routes are taken. The first expands to first order about the static structure, which gives every direction. The second finds the least of the free energy over several volumes, which also gives the bulk modulus against temperature, but it keeps the static shape of the cell at each volume. Neither includes the change of frequency that the phonons' own amplitudes bring.

### Polymorph S27

The structure (P1, 42 atoms) was taken from DFT and relaxed again in the learned potential, since phonons need a structure at rest in the forces that are used. Its volume went from 21.896 to 21.719 Å³ per atom, a change of −0.8%, and the furthest that an atom moved within the cell was 0.174 Å. The conventional cell is then a = 5.468, b = 9.391 and c = 17.852 Å, with α = 84.4°, β = 89.8° and γ = 89.6°.

The force constants come from moving each of the 42 atoms of the primitive cell by ±0.02 Å along three axes, in a supercell of 252 atoms whose shortest repeat is 18.8 Å. On a mesh of 14×8×4 wave vectors, which avoids Γ, the frequencies reach 18.42 THz and average 7.41 THz. As interpolated, the lowest is imaginary, at 0.05i THz, and the 0.02% of the modes that are imaginary or under 0.1 THz are left out of every sum.

The softest interpolated modes were calculated again in supercells that hold their wave vectors, which are given in the conventional cell's reciprocal axes.

| q | Atoms in the supercell | Lowest mode as interpolated (THz) | Calculated directly (THz) |
| --- | --- | --- | --- |
| (1/11, −2/11, −1/11) | 462 | 0.14i | 0.29 |

The mesh's modes are spread as follows, per atom of the crystal. Each mode is divided among the elements by their shares of its kinetic energy.

| Frequency (THz) | All | F | S | Sb | W |
| --- | --- | --- | --- | --- | --- |
| 0.00 to 0.61 | 0.0265 | 0.0031 | 0.0073 | 0.0127 | 0.0034 |
| 0.61 to 1.23 | 0.1496 | 0.0201 | 0.0461 | 0.0749 | 0.0084 |
| 1.23 to 1.84 | 0.1824 | 0.0221 | 0.0710 | 0.0753 | 0.0139 |
| 1.84 to 2.46 | 0.1836 | 0.0364 | 0.0640 | 0.0660 | 0.0173 |
| 2.46 to 3.07 | 0.1320 | 0.0245 | 0.0522 | 0.0312 | 0.0241 |
| 3.07 to 3.68 | 0.1817 | 0.0257 | 0.0805 | 0.0390 | 0.0364 |
| 3.68 to 4.30 | 0.1989 | 0.0214 | 0.0747 | 0.0272 | 0.0756 |
| 4.30 to 4.91 | 0.1805 | 0.0176 | 0.0544 | 0.0191 | 0.0893 |
| 4.91 to 5.53 | 0.0903 | 0.0022 | 0.0152 | 0.0044 | 0.0685 |
| 5.53 to 6.14 | 0.0315 | 0.0006 | 0.0233 | 0.0012 | 0.0063 |
| 6.14 to 6.76 | 0.0952 | 0.0433 | 0.0466 | 0.0053 | 0.0000 |
| 6.76 to 7.37 | 0.0523 | 0.0266 | 0.0230 | 0.0027 | 0.0000 |
| 7.37 to 7.98 | 0.0225 | 0.0172 | 0.0032 | 0.0022 | 0.0000 |
| 7.98 to 8.60 | 0.0417 | 0.0278 | 0.0094 | 0.0045 | 0.0000 |
| 8.60 to 9.21 | 0.0774 | 0.0143 | 0.0542 | 0.0089 | 0.0000 |
| 9.21 to 9.83 | 0.1679 | 0.0012 | 0.1509 | 0.0153 | 0.0006 |
| 9.83 to 10.44 | 0.1713 | 0.0006 | 0.1560 | 0.0127 | 0.0021 |
| 10.44 to 11.05 | 0.3784 | 0.0002 | 0.3324 | 0.0065 | 0.0392 |
| 11.05 to 11.67 | 0.1535 | 0.0000 | 0.1341 | 0.0003 | 0.0190 |
| 11.67 to 12.28 | 0.0612 | 0.0000 | 0.0523 | 0.0000 | 0.0089 |
| 12.28 to 12.90 | 0.1229 | 0.0000 | 0.1107 | 0.0000 | 0.0121 |
| 12.90 to 13.51 | 0.0366 | 0.0000 | 0.0334 | 0.0000 | 0.0032 |
| 13.51 to 14.13 | 0.0238 | 0.0000 | 0.0238 | 0.0000 | 0.0000 |
| 14.13 to 14.74 | 0.0714 | 0.0002 | 0.0712 | 0.0001 | 0.0000 |
| 14.74 to 15.35 | 0.0247 | 0.0008 | 0.0238 | 0.0001 | 0.0000 |
| 15.35 to 15.97 | 0.0383 | 0.0332 | 0.0002 | 0.0049 | 0.0000 |
| 15.97 to 16.58 | 0.0323 | 0.0280 | 0.0001 | 0.0042 | 0.0000 |
| 16.58 to 17.20 | 0.0238 | 0.0205 | 0.0000 | 0.0033 | 0.0000 |
| 17.20 to 17.81 | 0.0238 | 0.0206 | 0.0001 | 0.0032 | 0.0000 |
| 17.81 to 18.42 | 0.0238 | 0.0205 | 0.0001 | 0.0033 | 0.0000 |

#### Heat capacity and entropy

With x = hν/kT, a mode adds k·x²eˣ/(eˣ − 1)² to the heat capacity, k[x/(eˣ − 1) − ln(1 − e⁻ˣ)] to the entropy, and hν/2 + kT ln(1 − e⁻ˣ) to the free energy. These are averaged over the mesh, and given per atom. The mean square frequency is 75.67 THz², which corresponds to a Debye temperature of (h/k)·√(5⟨ν²⟩/3) = 539 K.

| T (K) | Free energy (meV) | Energy (meV) | Entropy (k) | Cv (k) | Cv (J/(g K)) |
| --- | --- | --- | --- | --- | --- |
| 0 | 46.00 | 46.00 | 0.0000 | 0.0000 | 0.0000 |
| 30 | 45.78 | 46.41 | 0.2433 | 0.4152 | 0.0534 |
| 40 | 45.51 | 46.85 | 0.3875 | 0.5930 | 0.0762 |
| 50 | 45.11 | 47.43 | 0.5375 | 0.7544 | 0.0970 |
| 75 | 43.55 | 49.44 | 0.9108 | 1.1006 | 0.1415 |
| 100 | 41.20 | 52.14 | 1.2701 | 1.4061 | 0.1807 |
| 125 | 38.09 | 55.47 | 1.6136 | 1.6761 | 0.2154 |
| 150 | 34.26 | 59.34 | 1.9399 | 1.9036 | 0.2447 |
| 200 | 24.59 | 68.31 | 2.5368 | 2.2380 | 0.2876 |
| 250 | 12.50 | 78.45 | 3.0611 | 2.4529 | 0.3153 |
| 300 | −1.70 | 89.34 | 3.5216 | 2.5931 | 0.3333 |
| 350 | −17.77 | 100.73 | 3.9288 | 2.6876 | 0.3454 |
| 400 | −35.49 | 112.46 | 4.2923 | 2.7536 | 0.3539 |
| 450 | −54.70 | 124.43 | 4.6195 | 2.8012 | 0.3600 |
| 500 | −75.26 | 136.58 | 4.9165 | 2.8364 | 0.3646 |
| 600 | −119.93 | 161.25 | 5.4382 | 2.8840 | 0.3707 |
| 700 | −168.77 | 186.23 | 5.8852 | 2.9136 | 0.3745 |
| 800 | −221.20 | 211.43 | 6.2756 | 2.9332 | 0.3770 |
| 900 | −276.80 | 236.77 | 6.6219 | 2.9468 | 0.3787 |
| 1000 | −335.23 | 262.21 | 6.9329 | 2.9566 | 0.3800 |

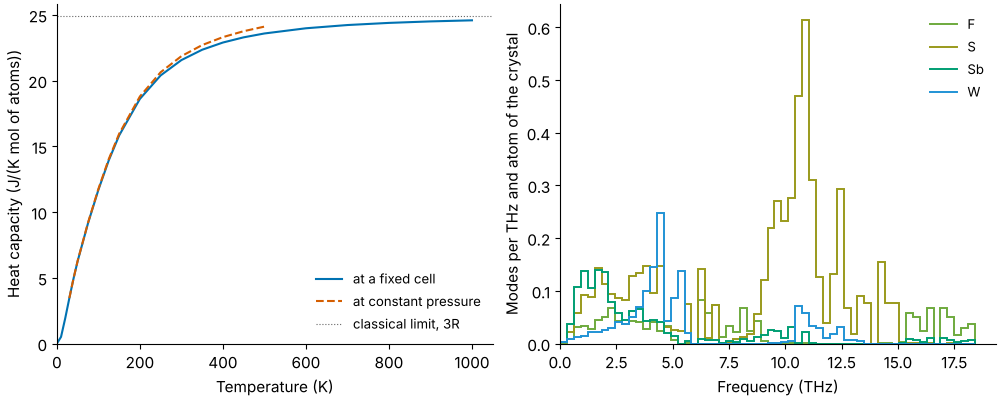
The lattice's heat capacity in S27 (left), and the density of the phonons from which it comes, divided among the elements by their shares of each mode's kinetic energy (right). The curve at constant pressure ends before the strain from warming passes 1.7% in the mean or 3% in one direction.

#### Stiffness

The cell was strained by ±0.6% in each of the six Voigt directions, with shears as engineering strains, and its atoms were relaxed each time. x, y and z are the Cartesian axes in which the conventional cell's unit vectors are a = (−1.000, 0.000, −0.003), b = (−0.007, 1.000, −0.006), c = (0.000, 0.092, −0.996). Stresses are in GPa, and positive in tension.

| Strain | xx | yy | zz | yz | xz | xy | Energy (meV/atom) | Largest shift (Å) |
| --- | --- | --- | --- | --- | --- | --- | --- | --- |
| +xx | 0.636 | 0.131 | 0.051 | 0.000 | −0.001 | 0.007 | 0.262 | 0.032 |
| −xx | −0.663 | −0.135 | −0.049 | 0.000 | −0.002 | −0.010 | 0.268 | 0.032 |
| +yy | 0.132 | 0.650 | 0.051 | −0.013 | 0.000 | 0.003 | 0.266 | 0.035 |
| −yy | −0.133 | −0.680 | −0.052 | 0.012 | −0.002 | −0.005 | 0.274 | 0.035 |
| +zz | 0.048 | 0.050 | 0.118 | −0.002 | −0.005 | −0.003 | 0.050 | 0.031 |
| −zz | −0.052 | −0.053 | −0.124 | 0.002 | 0.004 | 0.001 | 0.050 | 0.030 |
| +yz | 0.000 | −0.012 | −0.002 | 0.026 | −0.009 | −0.003 | 0.013 | 0.016 |
| −yz | −0.001 | 0.013 | 0.002 | −0.026 | 0.009 | 0.003 | 0.011 | 0.015 |
| +xz | 0.001 | 0.001 | −0.005 | −0.009 | 0.025 | 0.005 | 0.011 | 0.027 |
| −xz | −0.002 | −0.002 | 0.006 | 0.009 | −0.026 | −0.006 | 0.013 | 0.021 |
| +xy | 0.005 | 0.004 | 0.000 | −0.003 | 0.005 | 0.241 | 0.100 | 0.015 |
| −xy | −0.012 | −0.005 | 0.003 | 0.003 | −0.005 | −0.242 | 0.100 | 0.014 |

Each column of the stiffness is the difference between two such stresses over 0.012. So C₁₁ = (0.636 − (−0.663))/0.012 = 108.2 GPa. Making the matrix symmetric and giving it the relaxed structure's symmetry changes no entry by more than 0.1 GPa.

| C (GPa) | xx | yy | zz | yz | xz | xy |
| --- | --- | --- | --- | --- | --- | --- |
| xx | 108.2 | 22.1 | 8.3 | 0.0 | 0.2 | 1.4 |
| yy | 22.1 | 110.8 | 8.6 | −2.1 | 0.2 | 0.7 |
| zz | 8.3 | 8.6 | 20.2 | −0.3 | −0.8 | −0.3 |
| yz | 0.0 | −2.1 | −0.3 | 4.4 | −1.5 | −0.5 |
| xz | 0.2 | 0.2 | −0.8 | −1.5 | 4.2 | 0.9 |
| xy | 1.4 | 0.7 | −0.3 | −0.5 | 0.9 | 40.3 |

Its least eigenvalue is 2.8 GPa, so it resists every strain. Its inverse is the compliance S, and one over the sum of S's upper left nine entries is the static bulk modulus under even pressure, 18.0 GPa.

#### Grüneisen parameters

The force constants were calculated again in each of the twelve strained cells. A mode with eigenvector e and angular frequency ω then has γᵢ = −⟨e|∂D/∂εᵢ|e⟩/(2ω²) = −∂ln ω/∂εᵢ, where D is the dynamical matrix, and its volume parameter is the mean of γ along x, y and z. The optical modes at Γ are these. Modes within 0.005 THz share their mean. No separate long-range electric term is added to the phonons, so the splitting of longitudinal from transverse optical modes is missing at Γ and rough near it.

| Mode | THz | Mostly | γ xx | γ yy | γ zz | γ volume |
| --- | --- | --- | --- | --- | --- | --- |
| 4 | 0.37 | Sb 34% | 5.36 | 5.11 | 2.08 | 4.19 |
| 5 | 0.52 | Sb 36% | 1.19 | 0.71 | 4.07 | 1.99 |
| 6 | 0.61 | Sb 56% | 0.77 | 3.04 | 2.97 | 2.26 |
| 7 | 0.71 | Sb 53% | 2.09 | 7.20 | 2.58 | 3.95 |
| 8 | 0.95 | Sb 50% | 3.02 | 4.57 | 3.48 | 3.69 |
| 9 | 1.02 | Sb 41% | 3.31 | 3.70 | 4.38 | 3.80 |
| 10 | 1.07 | Sb 59% | 3.80 | 3.44 | 2.37 | 3.20 |
| 11 | 1.16 | Sb 50% | 2.58 | 1.74 | 4.30 | 2.87 |
| 12 | 1.25 | S 46% | 0.43 | 2.36 | 0.84 | 1.21 |
| 13 | 1.34 | Sb 50% | 1.91 | 2.85 | 2.29 | 2.35 |
| 14 | 1.49 | Sb 38% | 5.69 | 1.66 | −0.73 | 2.21 |
| 15 | 1.64 | S 44% | 2.43 | 2.56 | 0.16 | 1.72 |
| 16 | 1.71 | S 76% | 1.43 | 1.01 | 2.20 | 1.55 |
| 17 | 1.75 | Sb 47% | 1.84 | 2.22 | 1.43 | 1.83 |
| 18 | 1.83 | S 37% | 0.73 | 1.25 | 2.89 | 1.62 |
| 19 | 1.94 | Sb 53% | 3.25 | 1.62 | 0.23 | 1.70 |
| 20 | 2.00 | Sb 50% | 2.74 | 4.72 | −0.49 | 2.32 |
| 21 | 2.07 | Sb 54% | 0.55 | 1.63 | 2.03 | 1.40 |
| 22 | 2.22 | Sb 48% | 2.10 | 1.73 | 1.38 | 1.74 |
| 23 | 2.33 | F 56% | 1.59 | 1.94 | 2.07 | 1.87 |
| 24 | 2.45 | F 36% | 0.34 | 0.73 | 0.43 | 0.50 |
| 25 | 2.52 | S 55% | 2.58 | 1.90 | 0.11 | 1.53 |
| 26 | 2.60 | S 50% | 0.72 | 2.44 | 1.46 | 1.54 |
| 27 | 2.84 | W 42% | −0.14 | 1.45 | 0.53 | 0.61 |
| 28 | 2.87 | W 58% | 0.32 | 2.10 | 0.36 | 0.92 |
| 29 | 2.89 | W 37% | 0.56 | 1.91 | 0.56 | 1.01 |
| 30 | 3.04 | S 46% | 0.50 | 0.61 | −0.21 | 0.30 |
| 31 | 3.19 | S 71% | 0.50 | 0.85 | 0.86 | 0.74 |
| 32 | 3.25 | S 76% | 0.42 | 1.17 | 0.97 | 0.85 |
| 33 | 3.31 | S 65% | 0.56 | 0.75 | 0.66 | 0.66 |
| 34 | 3.44 | S 49% | 0.58 | 0.39 | 0.61 | 0.53 |
| 35 | 3.54 | S 58% | 0.90 | 1.17 | 1.43 | 1.16 |
| 36 | 3.63 | W 73% | 2.27 | 0.91 | 0.03 | 1.07 |
| 37 | 3.64 | W 74% | 2.35 | 0.89 | 0.11 | 1.12 |
| 38 | 3.73 | S 48% | 0.87 | 0.98 | 1.17 | 1.00 |
| 39 | 3.80 | S 40% | 0.24 | 1.22 | 1.46 | 0.97 |
| 40 | 3.99 | F 45% | 0.01 | 0.41 | 1.07 | 0.50 |
| 41 | 4.02 | W 72% | 1.68 | 0.92 | 0.09 | 0.90 |
| 42 | 4.05 | S 49% | 0.24 | 1.58 | 0.75 | 0.86 |
| 43 | 4.23 | Sb 48% | −0.24 | 0.49 | 0.19 | 0.14 |
| 44 | 4.35 | S 72% | 0.55 | 1.55 | 0.35 | 0.82 |
| 45 | 4.38 | W 86% | 1.50 | 1.16 | 0.03 | 0.90 |
| 46 | 4.39 | W 81% | 1.28 | 1.31 | 0.10 | 0.90 |
| 47 | 4.41 | W 74% | 1.93 | 0.62 | 0.15 | 0.90 |
| 48 | 4.45 | S 56% | 1.06 | 1.24 | 0.41 | 0.91 |
| 49 | 4.58 | W 81% | 1.02 | 1.25 | −0.04 | 0.74 |
| 50 | 4.63 | W 80% | 0.98 | 1.20 | 0.09 | 0.75 |
| 51 | 4.65 | W 85% | 0.16 | 2.73 | 0.04 | 0.98 |
| 52 | 4.66 | W 85% | 0.07 | 2.95 | 0.06 | 1.02 |
| 53 | 4.87 | F 46% | 0.72 | 1.31 | 0.91 | 0.98 |
| 54 | 5.37 | W 90% | 1.83 | 0.41 | 0.05 | 0.76 |
| 55 | 5.70 | S 60% | 0.75 | 1.19 | 0.17 | 0.70 |
| 56 | 5.73 | W 73% | 1.12 | 1.35 | 0.08 | 0.85 |
| 57 | 5.73 | W 58% | 1.12 | 1.35 | 0.08 | 0.85 |
| 58 | 6.18 | F 76% | 0.20 | 0.05 | −0.17 | 0.03 |
| 59 | 6.32 | S 90% | 0.09 | 0.70 | −0.14 | 0.22 |
| 60 | 6.42 | S 60% | 0.24 | 0.48 | 0.42 | 0.38 |
| 61 | 6.60 | F 61% | 0.56 | 0.46 | 0.54 | 0.52 |
| 62 | 6.86 | F 56% | 0.66 | 0.63 | −0.22 | 0.36 |
| 63 | 6.96 | S 60% | 0.43 | 1.01 | 0.08 | 0.51 |
| 64 | 7.64 | S 77% | −3.12 | −1.41 | −0.17 | −1.56 |
| 65 | 7.78 | F 92% | 0.46 | 0.45 | 0.05 | 0.32 |
| 66 | 8.12 | F 83% | 0.38 | 0.24 | −0.10 | 0.17 |
| 67 | 8.70 | F 82% | 0.31 | 0.35 | 0.26 | 0.31 |
| 68 | 8.78 | S 87% | 1.04 | −0.75 | −0.33 | −0.01 |
| 69 | 8.95 | S 83% | 0.65 | 0.38 | 0.16 | 0.39 |
| 70 | 9.02 | S 100% | 0.70 | 0.22 | 0.06 | 0.32 |
| 71 | 9.06 | S 100% | 0.24 | 0.66 | 0.05 | 0.32 |
| 72 | 9.26 | S 79% | −0.05 | 0.19 | 0.24 | 0.12 |
| 73 | 9.33 | S 84% | 0.08 | 0.41 | 0.05 | 0.18 |
| 74 | 9.41 | S 83% | 0.02 | 0.42 | −0.07 | 0.12 |
| 75 | 9.67 | S 99% | 1.00 | 0.40 | 0.03 | 0.48 |
| 76 | 9.70 | S 99% | 1.06 | 0.36 | 0.06 | 0.49 |
| 77 | 9.79 | S 86% | 0.09 | 0.27 | −0.07 | 0.10 |
| 78 | 9.81 | S 86% | 0.05 | 0.25 | −0.04 | 0.09 |
| 79 | 9.87 | S 100% | 0.83 | 0.68 | 0.04 | 0.51 |
| 80 | 10.18 | S 82% | 0.15 | −0.13 | −0.27 | −0.08 |
| 81 | 10.32 | S 83% | 0.10 | 0.28 | 0.20 | 0.20 |
| 82 | 10.39 | S 99% | 0.79 | 0.81 | 0.10 | 0.56 |
| 83 | 10.41 | S 100% | 0.99 | 0.64 | 0.12 | 0.59 |
| 84 | 10.55 | S 84% | 0.55 | 1.11 | 0.00 | 0.55 |
| 85 | 10.56 | S 90% | 0.39 | 1.32 | 0.03 | 0.58 |
| 86 | 10.59 | S 95% | 0.35 | 1.38 | 0.06 | 0.60 |
| 87 | 10.67 | S 99% | 1.02 | 0.67 | 0.05 | 0.58 |
| 88 | 10.69 | S 91% | 1.02 | 0.66 | 0.04 | 0.57 |
| 89 | 10.71 | S 79% | 1.05 | 0.47 | 0.04 | 0.52 |
| 90 | 10.72 | S 87% | 0.99 | 0.64 | 0.06 | 0.56 |
| 91 | 10.74 | S 98% | 0.98 | 0.75 | 0.12 | 0.62 |
| 92 | 10.84 | S 88% | 0.60 | 0.82 | 0.03 | 0.48 |
| 93 | 10.85 | S 94% | 0.65 | 0.85 | 0.03 | 0.51 |
| 94 | 10.87 | S 80% | 0.72 | 0.44 | 0.08 | 0.41 |
| 95 | 10.89 | S 86% | 0.30 | 0.47 | 0.13 | 0.30 |
| 96 | 10.91 | S 92% | 1.00 | 0.69 | 0.07 | 0.59 |
| 97 | 10.92 | S 92% | 0.96 | 0.78 | 0.08 | 0.61 |
| 98 | 10.94 | S 79% | 0.47 | 0.79 | 0.06 | 0.44 |
| 99 | 10.98 | S 84% | 0.15 | 0.36 | 0.20 | 0.24 |
| 100 | 11.02 | S 87% | 0.59 | 1.35 | 0.06 | 0.66 |
| 101 | 11.07 | S 87% | 0.58 | 1.38 | 0.09 | 0.68 |
| 102 | 11.17 | S 83% | 1.02 | 1.06 | 0.03 | 0.71 |
| 103 | 11.19 | S 83% | 0.96 | 1.15 | 0.05 | 0.72 |
| 104 | 11.26 | S 98% | 1.61 | 0.33 | 0.09 | 0.68 |
| 105 | 11.46 | S 83% | 1.08 | 0.79 | 0.08 | 0.65 |
| 106 | 11.87 | S 79% | 0.68 | 0.61 | 0.05 | 0.45 |
| 107 | 11.88 | S 80% | 0.68 | 0.57 | 0.07 | 0.44 |
| 108 | 12.01 | S 89% | 0.34 | 0.36 | 0.12 | 0.27 |
| 109 | 12.08 | S 89% | 0.31 | 0.44 | 0.17 | 0.31 |
| 110 | 12.37 | S 91% | 0.24 | 0.60 | 0.08 | 0.31 |
| 111 | 12.45 | S 92% | 0.33 | 0.45 | 0.10 | 0.29 |
| 112 | 12.50 | S 92% | 0.33 | 0.45 | 0.13 | 0.30 |
| 113 | 12.68 | S 100% | 0.26 | 0.29 | 0.13 | 0.23 |
| 114 | 13.36 | S 99% | 0.00 | 0.11 | 0.05 | 0.05 |
| 115 | 13.45 | S 75% | 0.54 | 0.56 | 0.07 | 0.39 |
| 116 | 13.56 | S 100% | 0.18 | 0.64 | −0.05 | 0.26 |
| 117 | 14.17 | S 100% | 0.10 | 0.52 | 0.15 | 0.26 |
| 118 | 14.28 | S 100% | 0.01 | 0.20 | 0.12 | 0.11 |
| 119 | 14.65 | S 100% | 0.11 | 0.21 | −0.02 | 0.10 |
| 120 | 14.85 | S 100% | −0.12 | −0.01 | 0.22 | 0.03 |
| 121 | 15.35 | F 87% | −0.48 | −0.85 | −0.49 | −0.61 |
| 122 | 15.85 | F 87% | −0.47 | −0.39 | −0.13 | −0.33 |
| 123 | 16.37 | F 87% | −0.44 | −0.61 | −0.67 | −0.57 |
| 124 | 16.97 | F 86% | −0.13 | −0.33 | −0.41 | −0.29 |
| 125 | 17.42 | F 86% | −0.27 | −0.46 | −0.61 | −0.44 |
| 126 | 18.43 | F 85% | −0.07 | −0.27 | −0.32 | −0.22 |

Over the whole mesh, with the branches numbered by frequency at each wave vector:

| Branch | Range (THz) | Mean γ | Its standard deviation | Heat capacity at 300 K (k) | Mostly |
| --- | --- | --- | --- | --- | --- |
| 1 | 0.05i to 0.73 | 5.15 | 2.08 | 0.977 | Sb 51% |
| 2 | 0.23 to 0.85 | 3.04 | 1.14 | 0.999 | Sb 53% |
| 3 | 0.34 to 0.99 | 3.18 | 0.97 | 0.999 | Sb 54% |
| 4 | 0.46 to 1.11 | 2.77 | 0.89 | 0.998 | Sb 51% |
| 5 | 0.52 to 1.18 | 1.93 | 0.78 | 0.998 | Sb 47% |
| 6 | 0.64 to 1.27 | 2.30 | 0.70 | 0.998 | Sb 49% |
| 7 | 0.74 to 1.45 | 2.36 | 0.70 | 0.997 | Sb 49% |
| 8 | 0.83 to 1.50 | 1.82 | 0.65 | 0.997 | Sb 46% |
| 9 | 0.98 to 1.57 | 1.96 | 0.65 | 0.996 | Sb 46% |
| 10 | 1.07 to 1.66 | 1.92 | 0.46 | 0.996 | Sb 42% |
| 11 | 1.16 to 1.74 | 1.89 | 0.48 | 0.995 | Sb 41% |
| 12 | 1.23 to 1.82 | 1.80 | 0.31 | 0.995 | Sb 41% |
| 13 | 1.32 to 1.85 | 1.91 | 0.34 | 0.994 | S 41% |
| 14 | 1.50 to 1.95 | 1.88 | 0.33 | 0.993 | Sb 39% |
| 15 | 1.63 to 2.02 | 2.00 | 0.30 | 0.993 | S 39% |
| 16 | 1.66 to 2.10 | 1.72 | 0.37 | 0.992 | S 43% |
| 17 | 1.75 to 2.16 | 1.64 | 0.31 | 0.992 | S 40% |
| 18 | 1.80 to 2.27 | 1.65 | 0.33 | 0.991 | Sb 39% |
| 19 | 1.89 to 2.31 | 1.74 | 0.35 | 0.991 | Sb 41% |
| 20 | 1.98 to 2.46 | 1.73 | 0.40 | 0.990 | Sb 38% |
| 21 | 2.02 to 2.52 | 1.57 | 0.36 | 0.989 | Sb 37% |
| 22 | 2.13 to 2.56 | 1.61 | 0.27 | 0.988 | S 33% |
| 23 | 2.19 to 2.75 | 1.52 | 0.42 | 0.987 | S 33% |
| 24 | 2.26 to 2.80 | 1.40 | 0.30 | 0.987 | S 39% |
| 25 | 2.40 to 2.97 | 1.34 | 0.36 | 0.985 | S 39% |
| 26 | 2.47 to 3.06 | 1.26 | 0.37 | 0.984 | S 41% |
| 27 | 2.59 to 3.15 | 1.09 | 0.30 | 0.983 | S 40% |
| 28 | 2.63 to 3.17 | 1.06 | 0.28 | 0.982 | S 39% |
| 29 | 2.75 to 3.25 | 0.91 | 0.31 | 0.980 | S 44% |
| 30 | 2.93 to 3.27 | 1.02 | 0.18 | 0.979 | S 43% |
| 31 | 3.11 to 3.40 | 1.07 | 0.13 | 0.978 | S 51% |
| 32 | 3.15 to 3.41 | 0.93 | 0.17 | 0.977 | S 44% |
| 33 | 3.25 to 3.49 | 0.86 | 0.37 | 0.976 | S 40% |
| 34 | 3.38 to 3.64 | 0.88 | 0.25 | 0.975 | S 44% |
| 35 | 3.42 to 3.68 | 0.88 | 0.20 | 0.974 | S 42% |
| 36 | 3.52 to 3.75 | 0.98 | 0.14 | 0.972 | S 53% |
| 37 | 3.57 to 3.85 | 1.04 | 0.15 | 0.971 | S 54% |
| 38 | 3.62 to 3.95 | 1.04 | 0.15 | 0.970 | S 47% |
| 39 | 3.67 to 3.99 | 0.94 | 0.15 | 0.968 | S 43% |
| 40 | 3.70 to 4.12 | 0.90 | 0.15 | 0.967 | W 40% |
| 41 | 3.82 to 4.18 | 0.91 | 0.18 | 0.966 | W 45% |
| 42 | 3.97 to 4.24 | 0.76 | 0.20 | 0.965 | W 42% |
| 43 | 4.05 to 4.35 | 0.75 | 0.21 | 0.964 | W 50% |
| 44 | 4.10 to 4.36 | 0.77 | 0.18 | 0.962 | W 37% |
| 45 | 4.12 to 4.42 | 0.78 | 0.17 | 0.961 | W 45% |
| 46 | 4.18 to 4.45 | 0.81 | 0.13 | 0.961 | W 56% |
| 47 | 4.26 to 4.47 | 0.81 | 0.12 | 0.960 | W 60% |
| 48 | 4.33 to 4.50 | 0.84 | 0.09 | 0.959 | W 59% |
| 49 | 4.40 to 4.54 | 0.81 | 0.11 | 0.958 | W 54% |
| 50 | 4.44 to 4.67 | 0.87 | 0.10 | 0.957 | W 57% |
| 51 | 4.53 to 4.94 | 0.83 | 0.15 | 0.955 | W 36% |
| 52 | 4.68 to 5.04 | 0.82 | 0.13 | 0.951 | S 30% |
| 53 | 4.72 to 5.21 | 0.89 | 0.05 | 0.948 | W 74% |
| 54 | 4.99 to 5.37 | 0.81 | 0.09 | 0.945 | W 72% |
| 55 | 5.20 to 5.69 | 0.86 | 0.05 | 0.940 | W 84% |
| 56 | 5.26 to 5.71 | 0.86 | 0.04 | 0.940 | W 84% |
| 57 | 5.72 to 5.79 | 0.54 | 0.06 | 0.932 | S 91% |
| 58 | 6.18 to 6.26 | 0.09 | 0.05 | 0.921 | F 53% |
| 59 | 6.28 to 6.33 | 0.14 | 0.06 | 0.919 | S 70% |
| 60 | 6.36 to 6.42 | 0.35 | 0.03 | 0.917 | S 69% |
| 61 | 6.49 to 6.62 | 0.47 | 0.06 | 0.913 | F 76% |
| 62 | 6.77 to 6.88 | 0.35 | 0.04 | 0.906 | F 77% |
| 63 | 6.95 to 7.01 | 0.52 | 0.02 | 0.903 | S 78% |
| 64 | 7.30 to 7.79 | 0.14 | 0.32 | 0.887 | F 84% |
| 65 | 7.78 to 8.28 | 0.05 | 0.44 | 0.870 | F 77% |
| 66 | 8.09 to 8.61 | −0.09 | 0.36 | 0.861 | F 52% |
| 67 | 8.61 to 8.85 | 0.10 | 0.17 | 0.853 | F 45% |
| 68 | 8.78 to 8.99 | 0.20 | 0.18 | 0.846 | S 79% |
| 69 | 8.94 to 9.29 | 0.19 | 0.17 | 0.840 | S 81% |
| 70 | 9.03 to 9.36 | 0.24 | 0.12 | 0.837 | S 92% |
| 71 | 9.07 to 9.58 | 0.29 | 0.14 | 0.833 | S 93% |
| 72 | 9.26 to 9.64 | 0.23 | 0.15 | 0.830 | S 90% |
| 73 | 9.33 to 9.67 | 0.20 | 0.15 | 0.827 | S 89% |
| 74 | 9.41 to 9.70 | 0.19 | 0.17 | 0.825 | S 89% |
| 75 | 9.49 to 9.91 | 0.33 | 0.19 | 0.822 | S 93% |
| 76 | 9.72 to 9.94 | 0.32 | 0.22 | 0.818 | S 93% |
| 77 | 9.73 to 10.01 | 0.36 | 0.19 | 0.816 | S 94% |
| 78 | 9.78 to 10.03 | 0.38 | 0.19 | 0.814 | S 94% |
| 79 | 9.86 to 10.18 | 0.35 | 0.20 | 0.810 | S 92% |
| 80 | 10.04 to 10.22 | 0.23 | 0.26 | 0.807 | S 88% |
| 81 | 10.12 to 10.32 | 0.22 | 0.21 | 0.804 | S 86% |
| 82 | 10.14 to 10.42 | 0.35 | 0.19 | 0.802 | S 89% |
| 83 | 10.18 to 10.46 | 0.39 | 0.22 | 0.800 | S 91% |
| 84 | 10.29 to 10.61 | 0.52 | 0.15 | 0.796 | S 92% |
| 85 | 10.50 to 10.64 | 0.56 | 0.02 | 0.792 | S 85% |
| 86 | 10.55 to 10.67 | 0.56 | 0.02 | 0.791 | S 85% |
| 87 | 10.57 to 10.68 | 0.57 | 0.02 | 0.790 | S 87% |
| 88 | 10.59 to 10.71 | 0.56 | 0.03 | 0.789 | S 87% |
| 89 | 10.68 to 10.74 | 0.54 | 0.04 | 0.788 | S 86% |
| 90 | 10.70 to 10.77 | 0.55 | 0.04 | 0.787 | S 88% |
| 91 | 10.72 to 10.82 | 0.55 | 0.04 | 0.786 | S 88% |
| 92 | 10.73 to 10.83 | 0.55 | 0.05 | 0.785 | S 89% |
| 93 | 10.75 to 10.85 | 0.53 | 0.05 | 0.784 | S 89% |
| 94 | 10.78 to 10.88 | 0.50 | 0.06 | 0.783 | S 88% |
| 95 | 10.84 to 10.90 | 0.41 | 0.09 | 0.782 | S 87% |
| 96 | 10.85 to 10.94 | 0.40 | 0.11 | 0.781 | S 86% |
| 97 | 10.86 to 10.97 | 0.42 | 0.12 | 0.780 | S 88% |
| 98 | 10.87 to 11.03 | 0.46 | 0.12 | 0.779 | S 90% |
| 99 | 10.89 to 11.08 | 0.51 | 0.13 | 0.778 | S 91% |
| 100 | 10.99 to 11.13 | 0.56 | 0.13 | 0.775 | S 91% |
| 101 | 11.07 to 11.29 | 0.65 | 0.03 | 0.772 | S 94% |
| 102 | 11.14 to 11.36 | 0.66 | 0.03 | 0.770 | S 92% |
| 103 | 11.18 to 11.46 | 0.65 | 0.04 | 0.768 | S 87% |
| 104 | 11.23 to 11.50 | 0.65 | 0.03 | 0.766 | S 85% |
| 105 | 11.30 to 11.71 | 0.60 | 0.05 | 0.763 | S 81% |
| 106 | 11.35 to 11.84 | 0.55 | 0.07 | 0.758 | S 80% |
| 107 | 11.70 to 12.27 | 0.37 | 0.09 | 0.741 | S 84% |
| 108 | 12.03 to 12.31 | 0.31 | 0.05 | 0.735 | S 88% |
| 109 | 12.09 to 12.35 | 0.32 | 0.04 | 0.732 | S 88% |
| 110 | 12.27 to 12.43 | 0.31 | 0.01 | 0.729 | S 90% |
| 111 | 12.39 to 12.59 | 0.32 | 0.04 | 0.726 | S 90% |
| 112 | 12.42 to 12.61 | 0.30 | 0.03 | 0.724 | S 91% |
| 113 | 12.49 to 12.86 | 0.30 | 0.06 | 0.720 | S 93% |
| 114 | 12.54 to 13.36 | 0.36 | 0.09 | 0.709 | S 82% |
| 115 | 13.36 to 13.43 | 0.07 | 0.08 | 0.693 | S 98% |
| 116 | 13.55 to 13.57 | 0.26 | 0.00 | 0.685 | S 100% |
| 117 | 14.15 to 14.18 | 0.25 | 0.00 | 0.663 | S 100% |
| 118 | 14.26 to 14.28 | 0.10 | 0.00 | 0.659 | S 100% |
| 119 | 14.63 to 14.65 | 0.10 | 0.00 | 0.645 | S 99% |
| 120 | 14.84 to 14.86 | 0.03 | 0.00 | 0.638 | S 100% |
| 121 | 15.35 to 15.70 | −0.63 | 0.01 | 0.613 | F 87% |
| 122 | 15.85 to 16.01 | −0.32 | 0.01 | 0.598 | F 87% |
| 123 | 16.37 to 16.45 | −0.53 | 0.02 | 0.580 | F 87% |
| 124 | 16.97 to 17.01 | −0.29 | 0.01 | 0.559 | F 86% |
| 125 | 17.38 to 17.54 | −0.45 | 0.01 | 0.542 | F 86% |
| 126 | 17.97 to 18.42 | −0.25 | 0.02 | 0.517 | F 86% |

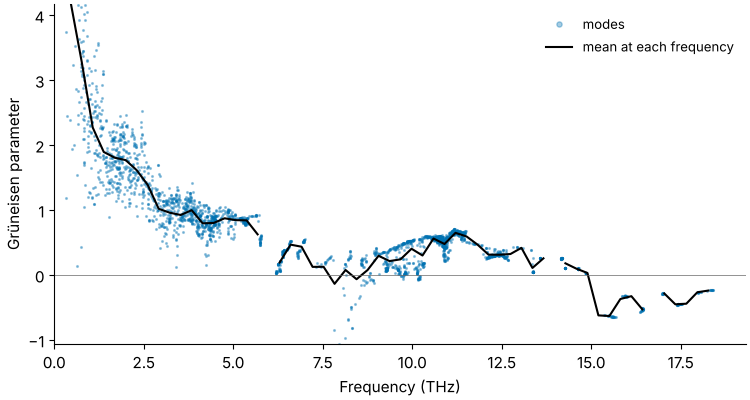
The volume Grüneisen parameters of 2,500 modes of S27 picked at random from the mesh, of which 20 lie outside the plot. A positive one softens as the crystal swells. Modes with a negative one hold 4.9% of the heat capacity at 300 K.

#### Expansion to first order

Warming at a fixed cell builds up a thermal pressure, positive in compression, whose slope with temperature is Σ c·γᵢ/V over the modes, where c is a mode's heat capacity. Letting the cell yield turns that into α = S·Σ c·γ/V. At 300 K, Cv = 2.5931 k per atom and V = 21.719 Å³ per atom, so Cv/V = 1.6484 MPa/K.

| Direction | γ, weighted by heat capacity | Thermal pressure's slope (MPa/K) | α (10⁻⁶/K) |
| --- | --- | --- | --- |
| xx | 1.069 | 1.761 | 11.16 |
| yy | 1.061 | 1.749 | 11.44 |
| zz | 0.500 | 0.825 | 33.99 |
| yz | 0.021 | 0.035 | 32.78 |
| xz | 0.085 | 0.140 | 49.22 |
| xy | 0.098 | 0.161 | 3.02 |

The first three add up to a volume coefficient of 56.6×10⁻⁶/K, and the shears are engineering strains. The tensor's principal values are −8.1, 10.0, 54.8×10⁻⁶/K. Zero-point motion alone swells the static cell by 0.37% in volume. The heat capacity at constant pressure adds T·V·α·C·α, which is 0.0360 k per atom at 300 K.

| T (K) | γ = αBV/Cv | α along a (10⁻⁶/K) | along b | along c | α volume | Volume over the static one (%) | Cp (J/(K mol of atoms)) |
| --- | --- | --- | --- | --- | --- | --- | --- |
| 30 | 1.761 | 3.72 | 3.47 | 16.43 | 25.85 | 0.401 | 3.458 |
| 40 | 1.550 | 4.81 | 4.41 | 20.68 | 32.50 | 0.431 | 4.943 |
| 50 | 1.399 | 5.67 | 5.22 | 23.65 | 37.33 | 0.466 | 6.292 |
| 75 | 1.148 | 7.17 | 6.76 | 27.71 | 44.67 | 0.569 | 9.194 |
| 100 | 0.980 | 8.22 | 7.90 | 29.48 | 48.72 | 0.687 | 11.760 |
| 125 | 0.865 | 9.03 | 8.78 | 30.29 | 51.27 | 0.812 | 14.032 |
| 150 | 0.787 | 9.66 | 9.45 | 30.66 | 52.98 | 0.942 | 15.953 |
| 200 | 0.695 | 10.50 | 10.36 | 30.87 | 54.98 | 1.213 | 18.792 |
| 250 | 0.646 | 11.01 | 10.90 | 30.84 | 56.01 | 1.490 | 20.636 |
| 300 | 0.617 | 11.32 | 11.23 | 30.76 | 56.59 | 1.772 | 21.859 |
| 350 | 0.599 | 11.53 | 11.45 | 30.68 | 56.93 | 2.056 | 22.702 |
| 400 | 0.587 | 11.67 | 11.59 | 30.61 | 57.16 | 2.341 | 23.306 |
| 450 | 0.579 | 11.77 | 11.70 | 30.56 | 57.31 | 2.627 | 23.757 |
| 500 | 0.572 | 11.84 | 11.77 | 30.52 | 57.41 | 2.914 | 24.105 |

Under 30 K the mesh is too coarse for the few modes that count. By 600 K the strain from warming has passed 1.7% in the mean or 3% in one direction, and a theory of first order gives no value.

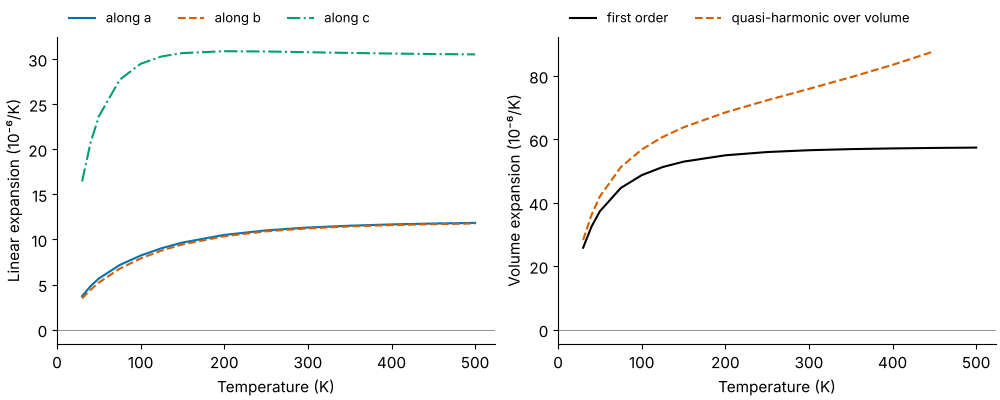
The coefficients of thermal expansion of S27, along the conventional cell's axes to first order (left) and of its volume (right). The first-order curves end before the strain from warming passes 1.7% in the mean or 3% in one direction. The quasi-harmonic curve ends where its least free energy leaves the volumes in the fit, or at 1,000 K.

#### The quasi-harmonic approximation over volume

At each of these volumes the cell's shape and the atoms were relaxed in the static potential, and the phonons were calculated again. Energies are in meV per atom, the static one being measured from the static minimum.

| Change (%) | Volume (Å³/atom) | Static energy | Static pressure (GPa) | Lowest mode (THz) | Mean (THz) | Phonons' free energy at 0 K | 300 K | 600 K | 900 K | In the fit |
| --- | --- | --- | --- | --- | --- | --- | --- | --- | --- | --- |
| −3.5 | 20.959 | 1.73 | 0.781 | 0.08 | 7.484 | 46.43 | 0.05 | −116.54 | −271.75 | yes |
| −2.0 | 21.285 | 0.53 | 0.408 | 0.08 | 7.456 | 46.25 | −0.60 | −117.80 | −273.62 | yes |
| −1.0 | 21.502 | 0.13 | 0.191 | 0.06 | 7.434 | 46.12 | −1.17 | −118.91 | −275.28 | yes |
| 0.0 | 21.719 | 0.00 | 0.000 | 0.03i | 7.415 | 46.00 | −1.70 | −119.94 | −276.82 | yes |
| 1.0 | 21.936 | 0.12 | −0.170 | 0.10i | 7.401 | 45.91 | −2.11 | −120.73 | −277.99 | yes |
| 2.0 | 22.153 | 0.45 | −0.319 | 0.15i | 7.386 | 45.82 | −2.57 | −121.65 | −279.37 | yes |
| 3.5 | 22.479 | 1.30 | −0.511 | 0.22i | 7.366 | 45.69 | −3.28 | −123.04 | −281.44 | yes |
| 5.0 | 22.805 | 2.50 | −0.666 | 0.28i | 7.347 | 45.58 | −3.95 | −124.33 | −283.34 | no |
| 7.0 | 23.239 | 4.53 | −0.818 | 0.36i | 7.326 | 45.45 | −4.83 | −126.02 | −285.81 | no |
| 9.5 | 23.782 | 7.51 | −0.914 | 0.46i | 7.312 | 45.36 | −5.56 | −127.37 | −287.73 | no |

Modes that are imaginary or under 0.1 THz are left out of the sums, and take their entropy with them. So the fit uses the longest run of volumes round the static one in which a real lowest mode keeps a third of its frequency, the share that is left out changes by under 0.05%, the cell relaxed, and the results lie on smooth curves.

The static energy is fitted by a third-order Birch–Murnaghan curve, which gives the calculated pressures within 0.01 GPa, and the phonons' free energy by a parabola, which misses it at 300 K by at most 0.070 meV per atom. Their sum F is least at the equilibrium volume. There B = V·∂²F/∂V², α = (∂s/∂V)/B with s the entropy, and Cp = Cv + T·V·B·α².

| T (K) | Volume (Å³/atom) | B (GPa) | α volume (10⁻⁶/K) | The same to first order | Cp (J/(K mol of atoms)) |
| --- | --- | --- | --- | --- | --- |
| 0 | 21.8106 | 17.9 | 0.0 | 0.0 | 0.000 |
| 50 | 21.8346 | 17.6 | 42.0 | 37.3 | 6.315 |
| 75 | 21.8600 | 17.3 | 51.2 | 44.7 | 9.218 |
| 100 | 21.8897 | 17.0 | 56.8 | 48.7 | 11.785 |
| 125 | 21.9220 | 16.7 | 60.8 | 51.3 | 14.058 |
| 150 | 21.9562 | 16.4 | 63.8 | 53.0 | 15.980 |
| 200 | 22.0292 | 15.7 | 68.5 | 55.0 | 18.821 |
| 250 | 22.1067 | 15.1 | 72.3 | 56.0 | 20.671 |
| 300 | 22.1888 | 14.5 | 75.9 | 56.6 | 21.905 |
| 350 | 22.2754 | 13.8 | 79.6 | 56.9 | 22.765 |
| 400 | 22.3663 | 13.1 | 83.5 | 57.2 | 23.394 |
| 450 | 22.4625 | 12.4 | 87.8 | 57.3 | 23.879 |

By 500 K the least free energy has left the volumes in the fit, and no value is given.

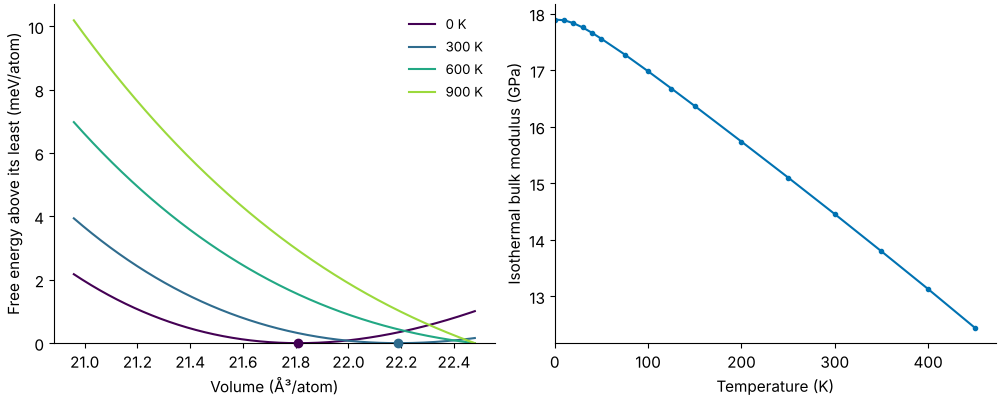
The fitted quasi-harmonic free energy of S27 against volume, each curve measured from its own lowest value, with a dot on each minimum that lies inside the range (left). The bulk modulus is the curvature at the minimum (right).

#### Error bars

The first-order calculation was repeated with a supercell of 168 atoms, a mesh of 10×6×2 and strains of ±1.0%. Its lowest mode is 0.52i THz. At 300 K the two runs give the following.

| Run | α along a (10⁻⁶/K) | along b | along c | α volume | γ = αBV/Cv | Static B (GPa) | Cp (J/(K mol of atoms)) | Entropy (J/(K mol of atoms)) |
| --- | --- | --- | --- | --- | --- | --- | --- | --- |
| Main | 11.32 | 11.23 | 30.76 | 56.59 | 0.62 | 17.98 | 21.86 | 29.28 |
| Repeated | 10.57 | 12.26 | 42.08 | 69.50 | 0.76 | 18.04 | 21.93 | 29.25 |

The fit over volume was repeated without an outer volume.

| Fit | B (GPa) | α volume (10⁻⁶/K) |
| --- | --- | --- |
| All volumes | 14.46 | 75.93 |
| Without the smallest | 15.62 | 68.41 |

| Value | Source | Arithmetic | Change |
| --- | --- | --- | --- |
| Volume expansion, first order (10⁻⁶/K) | supercell, mesh and strain | 69.50 − 56.59 | 12.91 |
| Volume expansion, first order (10⁻⁶/K) | the two theories | 75.93 − 56.59 | 19.34 |
| Volume expansion, quasi-harmonic over volume (10⁻⁶/K) | the two theories | 56.59 − 75.93 | −19.34 |
| Volume expansion, quasi-harmonic over volume (10⁻⁶/K) | the fit's range | 68.41 − 75.93 | −7.52 |
| Grüneisen parameter, αBV/Cv | supercell, mesh and strain | 0.76 − 0.62 | 0.14 |
| Grüneisen parameter, αBV/Cv | the two theories | 19.34 × 0.0109, which is BV/Cv in 10⁶ K | 0.21 |
| Cp (J/(K mol of atoms)) | supercell, mesh and strain | 21.93 − 21.86 | 0.07 |
| Cp (J/(K mol of atoms)) | the expansion's bar | 2 × 23.25/72.87 × 0.30, which is Cp − Cv; 72.87 is the sum of the principal expansions without their signs | 0.19 |
| Vibrational entropy (J/(K mol of atoms)) | supercell, mesh and strain | 29.25 − 29.28 | −0.03 |
| Static bulk modulus (GPa) | supercell, mesh and strain | 18.04 − 17.98 | 0.06 |
| Bulk modulus, quasi-harmonic over volume (GPa) | the fit's range | 15.62 − 14.46 | 1.16 |

A value's bar is the root of the sum of the squares of its changes, and at least one in the last place that is printed.

### The polymorph's values

| At 300 K | Value | Error bar | The bar covers |
| --- | --- | --- | --- |
| Volume expansion, first order (10⁻⁶/K) | 56.6 | ±23.3 | supercell, mesh and strain; the two theories |
| Volume expansion, quasi-harmonic over volume (10⁻⁶/K) | 75.9 | ±20.8 | the two theories; the fit's range |
| Grüneisen parameter, αBV/Cv | 0.62 | ±0.25 | supercell, mesh and strain; the two theories |
| Cp (J/(K mol of atoms)) | 21.86 | ±0.20 | supercell, mesh and strain; the expansion's bar |
| Vibrational entropy (J/(K mol of atoms)) | 29.28 | ±0.03 | supercell, mesh and strain |
| Static bulk modulus (GPa) | 18.0 | ±0.1 | supercell, mesh and strain |
| Bulk modulus, quasi-harmonic over volume (GPa) | 14.5 | ±1.2 | the fit's range |
| Cp (J/(g K)) | 0.338 | ±0.003 | supercell, mesh and strain; the expansion's bar |
| Debye temperature of the hot limit, from the mean square frequency (K) | 539 | not calculated | nothing |

The linear expansion of S27 at 300 K, to first order and in 10⁻⁶/K, is:

| Run | Along a | Along b | Along c | Least principal value | Middle | Greatest |
| --- | --- | --- | --- | --- | --- | --- |
| Main | 11.3 | 11.2 | 30.8 | −8.1 | 10.0 | 54.8 |
| Repeated with other settings | 10.6 | 12.3 | 42.1 | −1.7 | 9.0 | 62.2 |

As a test, six supercells were drawn from the harmonic phonons' own distribution of displacements, with zero-point motion. This is the rms force that the harmonic constants miss in them, as a share of the whole, at the first of 100, 300 and 600 K where it passes 40%. A large share need not shift an element's mean frequency much.

| T (K) | All atoms of S27 | F | S | Sb | W |
| --- | --- | --- | --- | --- | --- |
| 300 | 33% | 51% | 31% | 42% | 14% |

No bar covers anharmonicity beyond the quasi-harmonic level or the functional's error. With the force constants interpolated between the supercell's own wave vectors, S27 has imaginary modes down to 0.14i THz, which are left out of any sum that meets them. At q = (1/11, −2/11, −1/11) in the conventional cell's reciprocal axes, interpolation gives 0.14i THz, and a supercell that holds that wave vector gives 0.29 THz. So that mode is an artefact of the interpolation. For F in S27 51% of the rms force isn't harmonic at 300 K, so that element's motion is rough from there. No separate long-range electric term is added to the phonons, so the splitting of longitudinal from transverse optical modes is missing at Γ and rough near it. Values above room temperature assume that the phase survives.

## Inelastic neutron scattering of polymorph S27

The phonons here are calculated in the learned interatomic potential that was used for the structure search.

A neutron that creates a phonon loses that phonon's energy, so the scattering at each momentum transfer Q maps the spectrum. For one mode of angular frequency ω and eigenvector e, the strength is |Σ b·exp(−Q·U·Q/2)·(Q·e)/√m|²·(n + 1)·ħ/(2ω). Σ runs over the primitive cell's N atoms, b is the natural element's coherent scattering length in pymatgen's table, U the atom's mean square displacement, m its mass and n the mode's occupation. The dynamical matrix is taken at Q with the atoms' positions in its phases, so e already holds the phase factor through which the atoms interfere. S(Q, E) is the sum of the strengths in an energy bin, averaged over the directions of Q, and divided by N and by the bin's width. Modes under 0.1 THz are left out.

### Polymorph S27

The phonons are the learned potential's, from a supercell of 252 atoms. In each of 40 shells of Q, 0.25 1/Å thick, 100 vectors were drawn at random. The table gives S(Q, E) in thousandths of fm² per meV and atom, averaged over ranges of Q in 1/Å. Empty rows are skipped. Below the optical modes the scattering comes from few of the vectors, and is the least sure. Warming fills the low modes, but its thermal factor also weakens every one-phonon line, so the warm spectrum can lie under the cold one at high energies.

| Energy (meV) | 20 K, Q 0 to 2 | 20 K, Q 2 to 4 | 20 K, Q 4 to 6 | 20 K, Q 6 to 8 | 20 K, Q 8 to 10 | 300 K, Q 2 to 10 |
| --- | --- | --- | --- | --- | --- | --- |
| 0.0 to 2.0 | 2.3 | 20.5 | 37.8 | 84.3 | 124.9 | 215.3 |
| 2.0 to 4.0 | 4.7 | 50.9 | 121.1 | 208.6 | 284.5 | 285.2 |
| 4.0 to 5.9 | 3.5 | 37.0 | 84.2 | 160.8 | 202.9 | 161.7 |
| 5.9 to 7.9 | 3.1 | 30.6 | 74.6 | 125.4 | 171.1 | 102.3 |
| 7.9 to 9.9 | 2.9 | 26.8 | 62.7 | 106.7 | 136.6 | 65.9 |
| 9.9 to 11.9 | 1.5 | 15.7 | 38.1 | 61.6 | 81.8 | 37.0 |
| 11.9 to 13.9 | 1.3 | 14.5 | 32.9 | 54.9 | 77.8 | 31.3 |
| 13.9 to 15.8 | 1.3 | 13.2 | 31.4 | 53.5 | 72.2 | 29.8 |
| 15.8 to 17.8 | 0.9 | 10.6 | 24.7 | 43.5 | 57.7 | 26.1 |
| 17.8 to 19.8 | 0.8 | 8.5 | 20.1 | 34.4 | 48.3 | 22.6 |
| 19.8 to 21.8 | 0.5 | 3.8 | 8.9 | 14.8 | 22.1 | 8.6 |
| 21.8 to 23.8 | 0.1 | 1.8 | 3.8 | 5.7 | 11.3 | 6.6 |
| 23.8 to 25.8 | 0.2 | 1.9 | 4.4 | 7.3 | 9.7 | 1.9 |
| 25.8 to 27.7 | 1.3 | 8.3 | 19.7 | 32.7 | 39.1 | 6.7 |
| 27.7 to 29.7 | 1.0 | 4.9 | 10.4 | 17.1 | 22.8 | 3.8 |
| 29.7 to 31.7 | 0.5 | 2.6 | 5.6 | 9.2 | 11.4 | 1.7 |
| 31.7 to 33.7 | 0.5 | 2.0 | 5.1 | 8.6 | 12.1 | 1.5 |
| 33.7 to 35.7 | 0.9 | 3.6 | 8.8 | 15.2 | 17.8 | 2.7 |
| 35.7 to 37.6 | 0.6 | 2.6 | 6.7 | 11.2 | 16.1 | 3.1 |
| 37.6 to 39.6 | 0.3 | 2.0 | 5.6 | 10.4 | 14.9 | 5.3 |
| 39.6 to 41.6 | 0.4 | 2.7 | 7.3 | 14.0 | 19.2 | 7.8 |
| 41.6 to 43.6 | 0.4 | 2.1 | 6.4 | 11.4 | 17.2 | 6.3 |
| 43.6 to 45.6 | 1.0 | 5.7 | 15.8 | 29.7 | 47.2 | 21.1 |
| 45.6 to 47.5 | 0.7 | 2.6 | 6.9 | 12.3 | 19.0 | 9.0 |
| 47.5 to 49.5 | 0.1 | 0.3 | 0.9 | 1.8 | 2.5 | 1.1 |
| 49.5 to 51.5 | 0.4 | 1.4 | 4.2 | 8.0 | 13.0 | 5.3 |
| 51.5 to 53.5 | 0.2 | 1.0 | 2.5 | 5.3 | 7.6 | 3.2 |
| 53.5 to 55.5 | 0.1 | 0.4 | 1.3 | 2.3 | 3.2 | 0.9 |
| 55.5 to 57.4 | 0.1 | 0.3 | 1.0 | 1.3 | 2.2 | 0.3 |
| 57.4 to 59.4 | 0.1 | 0.6 | 1.7 | 2.6 | 3.7 | 0.5 |
| 59.4 to 61.4 | 0.1 | 0.4 | 1.3 | 1.8 | 2.9 | 0.5 |
| 61.4 to 63.4 | 0.0 | 0.2 | 0.5 | 0.7 | 1.1 | 0.2 |
| 63.4 to 65.4 | 0.2 | 1.7 | 4.3 | 6.3 | 9.2 | 1.1 |
| 65.4 to 67.3 | 0.2 | 1.7 | 4.3 | 6.5 | 10.0 | 1.3 |
| 67.3 to 69.3 | 0.2 | 1.6 | 4.1 | 6.3 | 8.8 | 1.2 |
| 69.3 to 71.3 | 0.2 | 1.6 | 4.0 | 6.2 | 8.5 | 1.0 |
| 71.3 to 73.3 | 0.3 | 1.3 | 3.7 | 5.9 | 8.4 | 1.0 |
| 73.3 to 75.3 | 0.2 | 0.9 | 2.0 | 3.5 | 4.2 | 0.5 |
| 75.3 to 77.3 | 0.2 | 0.6 | 1.5 | 2.3 | 3.6 | 0.4 |

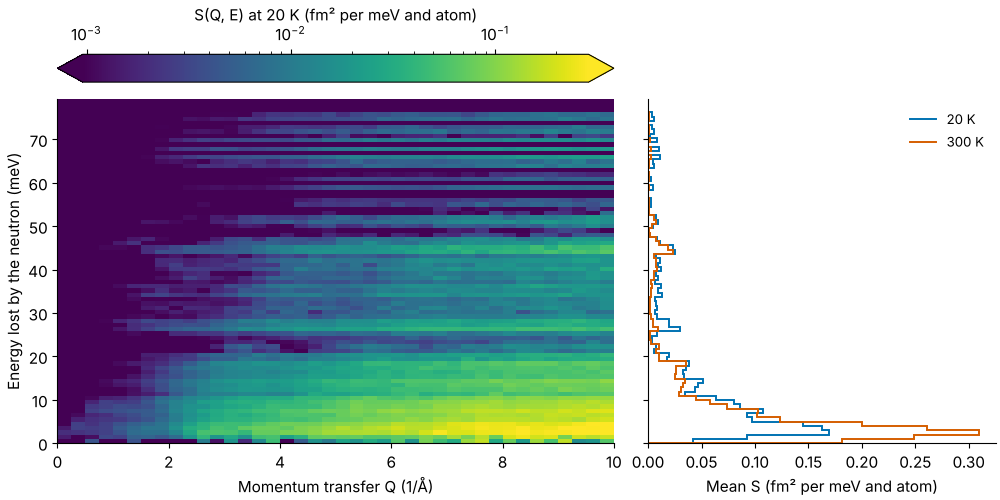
The coherent one-phonon scattering by a powder of S27 at 20 K (left, on a logarithmic scale), and its mean over Q from 2 to 10 1/Å at two temperatures (right). The speckle comes from sampling 100 vectors in each shell of Q.

These are the peaks of the mean spectrum at 20 K. A peak is a bin, 0.99 meV wide, that stands over three combined standard errors above the dip between it and any higher one. The search starts after the first bin that lies wholly above 0.1 THz, and at most the ten highest are listed.

| Energy (meV) | THz | S (fm² per meV and atom) | Standard error of S over ten batches of directions |
| --- | --- | --- | --- |
| 2.5 | 0.60 | 0.1697 | ±0.0038 |
| 7.4 | 1.80 | 0.1079 | ±0.0012 |
| 14.4 | 3.47 | 0.0515 | ±0.0009 |
| 18.3 | 4.43 | 0.0380 | ±0.0005 |
| 26.2 | 6.35 | 0.0301 | ±0.0006 |
| 34.2 | 8.26 | 0.0132 | ±0.0002 |
| 36.1 | 8.74 | 0.0122 | ±0.0002 |
| 40.1 | 9.70 | 0.0123 | ±0.0004 |
| 42.1 | 10.18 | 0.0115 | ±0.0003 |
| 44.1 | 10.66 | 0.0255 | ±0.0005 |

### Limits

As a test, six supercells were drawn from the harmonic phonons' own distribution of displacements, with zero-point motion. This is the rms force that the harmonic constants miss in them, as a share of the whole, at the first of 100, 300 and 600 K where it passes 40%. A large share need not shift an element's mean frequency much.

| T (K) | All atoms of S27 | F | S | Sb | W |
| --- | --- | --- | --- | --- | --- |
| 300 | 33% | 51% | 31% | 42% | 14% |

The bars cover the sampling alone. Incoherent scattering, absorption, scattering by several phonons and the modes' widths are left out, as is which Q and E an instrument can reach. With the force constants interpolated between the supercell's own wave vectors, S27 has imaginary modes down to 0.14i THz, which are left out of any sum that meets them. At q = (1/11, −2/11, −1/11) in the conventional cell's reciprocal axes, interpolation gives 0.14i THz, and a supercell that holds that wave vector gives 0.29 THz. So that mode is an artefact of the interpolation. For F in S27 51% of the rms force isn't harmonic at 300 K, so that element's motion is rough from there. No separate long-range electric term is added to the phonons, so the splitting of longitudinal from transverse optical modes is missing at Γ and rough near it.

## Local structure and the atoms' vibrations of polymorph S27

The phonons here are calculated in the learned interatomic potential that was used for the structure search.

Total scattering and X-ray absorption fine structure see distances between atoms, blurred by vibration. Neighbours tend to move together, so the blur is less than their separate motions would give. For two atoms joined by the unit vector d, the mean square relative displacement is σ² = d·U₁·d + d·U₂·d − 2⟨(d·u₁)(d·u₂)⟩, where U is an atom's own mean square displacement and the last term is summed over all the phonons with their phases.

### Polymorph S27

The phonons are the learned potential's, from a supercell of 252 atoms and a mesh of 14×8×4 wave vectors. Distances are those of its static structure, with no thermal expansion.

#### Near contacts

Each row is a set of contacts that symmetry makes equal, in the first shell of its two elements. Two elements are listed if their shortest distance is within 1.25 times the larger of their nearest-neighbour distances. A shell ends at the widest gap in their distances that begins within 1.35 times the shortest. σ² is in Å². The last column is the share of the two atoms' separate motion at 300 K that their moving together removes.

| Pair | Length (Å) | In the primitive cell | σ² at 20 K | σ² at 100 K | σ² at 200 K | σ² at 300 K | σ² at 450 K | σ² at 600 K | Correlation |
| --- | --- | --- | --- | --- | --- | --- | --- | --- | --- |
| Sb–F | 1.917 | 1 | 0.0018 | 0.0018 | 0.0019 | 0.0021 | 0.0026 | 0.0031 | 98% |
| Sb–F | 1.919 | 1 | 0.0018 | 0.0018 | 0.0019 | 0.0021 | 0.0026 | 0.0032 | 97% |
| Sb–F | 1.922 | 1 | 0.0018 | 0.0019 | 0.0019 | 0.0022 | 0.0027 | 0.0033 | 97% |
| Sb–F | 1.924 | 1 | 0.0018 | 0.0019 | 0.0020 | 0.0022 | 0.0027 | 0.0033 | 97% |
| Sb–F | 1.936 | 1 | 0.0019 | 0.0020 | 0.0021 | 0.0024 | 0.0030 | 0.0037 | 96% |
| Sb–F | 1.948 | 1 | 0.0020 | 0.0020 | 0.0022 | 0.0026 | 0.0032 | 0.0040 | 96% |
| S–S | 2.046 | 1 | 0.0021 | 0.0022 | 0.0023 | 0.0026 | 0.0033 | 0.0041 | 95% |
| S–S | 2.048 | 1 | 0.0023 | 0.0023 | 0.0025 | 0.0029 | 0.0037 | 0.0046 | 96% |
| S–S | 2.063 | 1 | 0.0022 | 0.0022 | 0.0024 | 0.0028 | 0.0036 | 0.0044 | 96% |
| S–S | 2.076 | 1 | 0.0023 | 0.0023 | 0.0025 | 0.0029 | 0.0037 | 0.0047 | 95% |
| S–S | 2.089 | 1 | 0.0023 | 0.0023 | 0.0025 | 0.0029 | 0.0037 | 0.0047 | 97% |
| S–S | 2.110 | 1 | 0.0024 | 0.0025 | 0.0028 | 0.0033 | 0.0044 | 0.0055 | 94% |
| Sb–S | 2.418 | 1 | 0.0019 | 0.0020 | 0.0024 | 0.0030 | 0.0040 | 0.0052 | 94% |
| Sb–S | 2.434 | 1 | 0.0020 | 0.0021 | 0.0025 | 0.0032 | 0.0043 | 0.0056 | 92% |
| Sb–S | 2.440 | 1 | 0.0021 | 0.0021 | 0.0026 | 0.0034 | 0.0046 | 0.0060 | 93% |
| Sb–S | 2.448 | 1 | 0.0021 | 0.0021 | 0.0026 | 0.0033 | 0.0046 | 0.0059 | 93% |
| Sb–S | 2.449 | 1 | 0.0020 | 0.0021 | 0.0026 | 0.0033 | 0.0046 | 0.0059 | 93% |
| Sb–S | 2.465 | 1 | 0.0021 | 0.0022 | 0.0027 | 0.0034 | 0.0047 | 0.0060 | 92% |
| Sb–S | 2.490 | 1 | 0.0023 | 0.0025 | 0.0032 | 0.0042 | 0.0059 | 0.0077 | 88% |
| Sb–S | 2.490 | 1 | 0.0022 | 0.0023 | 0.0029 | 0.0038 | 0.0053 | 0.0069 | 94% |
| Sb–S | 2.493 | 1 | 0.0022 | 0.0023 | 0.0029 | 0.0038 | 0.0052 | 0.0067 | 94% |
| Sb–S | 2.494 | 1 | 0.0022 | 0.0023 | 0.0029 | 0.0038 | 0.0053 | 0.0068 | 93% |
| Sb–S | 2.499 | 1 | 0.0022 | 0.0024 | 0.0030 | 0.0039 | 0.0054 | 0.0070 | 92% |
| Sb–S | 2.504 | 1 | 0.0023 | 0.0025 | 0.0033 | 0.0043 | 0.0061 | 0.0079 | 90% |
| W–S | 2.391 | 1 | 0.0017 | 0.0017 | 0.0020 | 0.0024 | 0.0032 | 0.0041 | 83% |
| W–S | 2.392 | 1 | 0.0017 | 0.0017 | 0.0020 | 0.0024 | 0.0033 | 0.0042 | 83% |
| W–S | 2.394 | 1 | 0.0017 | 0.0017 | 0.0020 | 0.0024 | 0.0033 | 0.0042 | 83% |
| W–S | 2.395 | 1 | 0.0017 | 0.0017 | 0.0020 | 0.0025 | 0.0033 | 0.0042 | 83% |
| W–S | 2.395 | 1 | 0.0017 | 0.0017 | 0.0020 | 0.0024 | 0.0033 | 0.0042 | 83% |
| W–S | 2.395 | 1 | 0.0017 | 0.0017 | 0.0020 | 0.0025 | 0.0033 | 0.0042 | 83% |
| W–S | 2.396 | 1 | 0.0017 | 0.0017 | 0.0020 | 0.0025 | 0.0033 | 0.0042 | 82% |
| W–S | 2.397 | 1 | 0.0017 | 0.0017 | 0.0020 | 0.0025 | 0.0033 | 0.0042 | 83% |
| W–S | 2.397 | 1 | 0.0017 | 0.0017 | 0.0020 | 0.0025 | 0.0033 | 0.0042 | 83% |
| W–S | 2.398 | 1 | 0.0017 | 0.0017 | 0.0020 | 0.0025 | 0.0033 | 0.0043 | 83% |
| W–S | 2.398 | 1 | 0.0017 | 0.0017 | 0.0020 | 0.0025 | 0.0033 | 0.0043 | 83% |
| W–S | 2.398 | 1 | 0.0017 | 0.0017 | 0.0020 | 0.0025 | 0.0033 | 0.0042 | 82% |
| W–S | 2.399 | 1 | 0.0017 | 0.0017 | 0.0020 | 0.0025 | 0.0033 | 0.0042 | 82% |
| W–S | 2.400 | 1 | 0.0017 | 0.0017 | 0.0020 | 0.0025 | 0.0034 | 0.0043 | 83% |
| W–S | 2.400 | 1 | 0.0017 | 0.0017 | 0.0020 | 0.0025 | 0.0033 | 0.0043 | 83% |
| W–S | 2.401 | 1 | 0.0017 | 0.0017 | 0.0020 | 0.0025 | 0.0034 | 0.0043 | 82% |
| W–S | 2.401 | 1 | 0.0017 | 0.0017 | 0.0020 | 0.0025 | 0.0034 | 0.0043 | 82% |
| W–S | 2.401 | 1 | 0.0017 | 0.0017 | 0.0020 | 0.0025 | 0.0034 | 0.0043 | 82% |
| W–S | 2.401 | 1 | 0.0017 | 0.0017 | 0.0020 | 0.0025 | 0.0034 | 0.0043 | 82% |
| W–S | 2.401 | 1 | 0.0017 | 0.0017 | 0.0020 | 0.0025 | 0.0034 | 0.0043 | 83% |
| W–S | 2.401 | 1 | 0.0017 | 0.0017 | 0.0020 | 0.0025 | 0.0034 | 0.0043 | 83% |
| W–S | 2.403 | 1 | 0.0017 | 0.0017 | 0.0020 | 0.0025 | 0.0034 | 0.0044 | 82% |
| W–S | 2.404 | 1 | 0.0017 | 0.0017 | 0.0020 | 0.0025 | 0.0034 | 0.0044 | 82% |
| W–S | 2.404 | 1 | 0.0017 | 0.0017 | 0.0020 | 0.0025 | 0.0034 | 0.0043 | 83% |
| W–S | 2.404 | 1 | 0.0017 | 0.0017 | 0.0020 | 0.0025 | 0.0034 | 0.0043 | 83% |
| W–S | 2.404 | 1 | 0.0017 | 0.0017 | 0.0020 | 0.0025 | 0.0034 | 0.0044 | 83% |
| W–S | 2.404 | 1 | 0.0017 | 0.0018 | 0.0020 | 0.0025 | 0.0034 | 0.0044 | 82% |
| W–S | 2.404 | 1 | 0.0017 | 0.0017 | 0.0020 | 0.0025 | 0.0034 | 0.0044 | 82% |
| W–S | 2.405 | 1 | 0.0017 | 0.0017 | 0.0020 | 0.0025 | 0.0034 | 0.0044 | 82% |
| W–S | 2.405 | 1 | 0.0017 | 0.0017 | 0.0020 | 0.0025 | 0.0034 | 0.0044 | 82% |
| W–S | 2.406 | 1 | 0.0017 | 0.0018 | 0.0021 | 0.0025 | 0.0034 | 0.0044 | 82% |
| W–S | 2.406 | 1 | 0.0017 | 0.0018 | 0.0020 | 0.0025 | 0.0034 | 0.0044 | 82% |
| W–S | 2.406 | 1 | 0.0017 | 0.0017 | 0.0020 | 0.0025 | 0.0034 | 0.0044 | 82% |
| W–S | 2.406 | 1 | 0.0017 | 0.0018 | 0.0020 | 0.0025 | 0.0034 | 0.0044 | 82% |
| W–S | 2.407 | 1 | 0.0017 | 0.0018 | 0.0021 | 0.0025 | 0.0034 | 0.0044 | 82% |
| W–S | 2.408 | 1 | 0.0017 | 0.0018 | 0.0021 | 0.0026 | 0.0035 | 0.0044 | 82% |

Where a shell is narrow, a measurement sees its thermal σ² and the static variance of its lengths added together. By kind, and split at any gap of over 0.2 Å, these are:

| Pair | Contacts in the primitive cell | Mean length (Å) | Static variance (Å²) | Thermal σ² at 20 K (Å²) | At 300 K | Range of lengths (Å) | Range of σ² at 300 K |
| --- | --- | --- | --- | --- | --- | --- | --- |
| Sb–F | 6 | 1.928 | 0.0001 | 0.0019 | 0.0023 | 1.917 to 1.948 | 0.0021 to 0.0026 |
| S–S | 6 | 2.072 | 0.0005 | 0.0023 | 0.0029 | 2.046 to 2.110 | 0.0026 to 0.0033 |
| Sb–S | 12 | 2.469 | 0.0008 | 0.0021 | 0.0036 | 2.418 to 2.504 | 0.0030 to 0.0043 |
| W–S | 36 | 2.401 | 0.0000 | 0.0017 | 0.0025 | 2.391 to 2.408 | 0.0024 to 0.0026 |

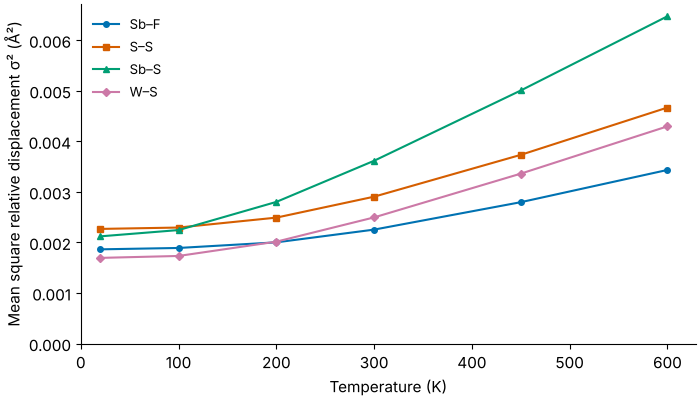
The mean σ² of each kind of near contact in S27. A stiff bond has a small value that rises slowly.

#### Pair distribution

Every pair within 13.5 Å adds a Gaussian of variance σ² at its distance. With ρᵢⱼ(r) the pairs of two elements per Å and per atom, each counted from both of its atoms, ρ the atoms per Å³ and w an element's weight, G(r) = Σ wᵢ·wⱼ·ρᵢⱼ(r)/(⟨w⟩²·r) − 4πr·ρ. Here ρ = 1/21.719. For X-rays w is taken as the atomic number, and for neutrons it is the natural element's scattering length in pymatgen's table. At 300 K, in 1/Å²:

| r (Å) | X-rays | neutrons |
| --- | --- | --- |
| 1.20 | −0.69 | −0.69 |
| 1.30 | −0.75 | −0.75 |
| 1.40 | −0.81 | −0.81 |
| 1.50 | −0.87 | −0.87 |
| 1.60 | −0.93 | −0.93 |
| 1.70 | −0.98 | −0.98 |
| 1.80 | −1.02 | −0.96 |
| 1.90 | −0.48 | 1.09 |
| 2.00 | −0.79 | −0.13 |
| 2.10 | −0.95 | −0.78 |
| 2.20 | −1.24 | −1.21 |
| 2.30 | −0.10 | −0.51 |
| 2.40 | 7.94 | 4.79 |
| 2.50 | 0.97 | 1.01 |
| 2.60 | −1.19 | −0.18 |
| 2.70 | −1.42 | −0.16 |
| 2.80 | −1.47 | −0.51 |
| 2.90 | −1.49 | −0.80 |
| 3.00 | −0.70 | −0.38 |
| 3.10 | 9.40 | 2.92 |
| 3.20 | 7.28 | 2.39 |
| 3.30 | −0.78 | −0.25 |
| 3.40 | −1.15 | −0.54 |
| 3.50 | −1.06 | −0.55 |
| 3.60 | −1.04 | −0.56 |
| 3.70 | −1.14 | −0.64 |
| 3.80 | −0.97 | −0.58 |
| 3.90 | 1.12 | 0.65 |
| 4.00 | 1.29 | 0.74 |
| 4.10 | −1.10 | −0.69 |
| 4.20 | −1.63 | −0.97 |
| 4.30 | −1.57 | −0.83 |
| 4.40 | −1.05 | −0.04 |
| 4.50 | −1.08 | −0.17 |
| 4.60 | −1.48 | −0.94 |
| 4.70 | −1.48 | −1.04 |
| 4.80 | −1.36 | −0.98 |
| 4.90 | −0.58 | −0.49 |
| 5.00 | 3.11 | 1.82 |
| 5.10 | 3.17 | 2.00 |
| 5.20 | −0.50 | −0.04 |
| 5.30 | −0.46 | 0.04 |
| 5.40 | 4.61 | 1.68 |
| 5.50 | 4.15 | 1.61 |
| 5.60 | −0.12 | 0.25 |
| 5.70 | −0.65 | −0.15 |
| 5.80 | −0.99 | −0.49 |
| 5.90 | −1.44 | −0.87 |
| 6.00 | −1.80 | −1.20 |
| 6.10 | −1.86 | −1.25 |
| 6.20 | 0.78 | −0.14 |
| 6.30 | 4.07 | 1.06 |
| 6.40 | −0.21 | −0.36 |
| 6.50 | −1.45 | −0.90 |
| 6.60 | −0.31 | −0.22 |
| 6.70 | 2.14 | 1.28 |
| 6.80 | 1.22 | 0.74 |
| 6.90 | −0.83 | −0.39 |
| 7.00 | −1.05 | −0.32 |
| 7.10 | −1.08 | −0.46 |
| 7.20 | −1.18 | −0.78 |
| 7.30 | −0.88 | −0.67 |
| 7.40 | −0.06 | −0.19 |
| 7.50 | −0.71 | −0.59 |
| 7.60 | −1.65 | −1.15 |
| 7.70 | −1.62 | −1.10 |
| 7.80 | −1.30 | −0.86 |
| 7.90 | −0.68 | −0.42 |
| 8.00 | 1.12 | 0.72 |

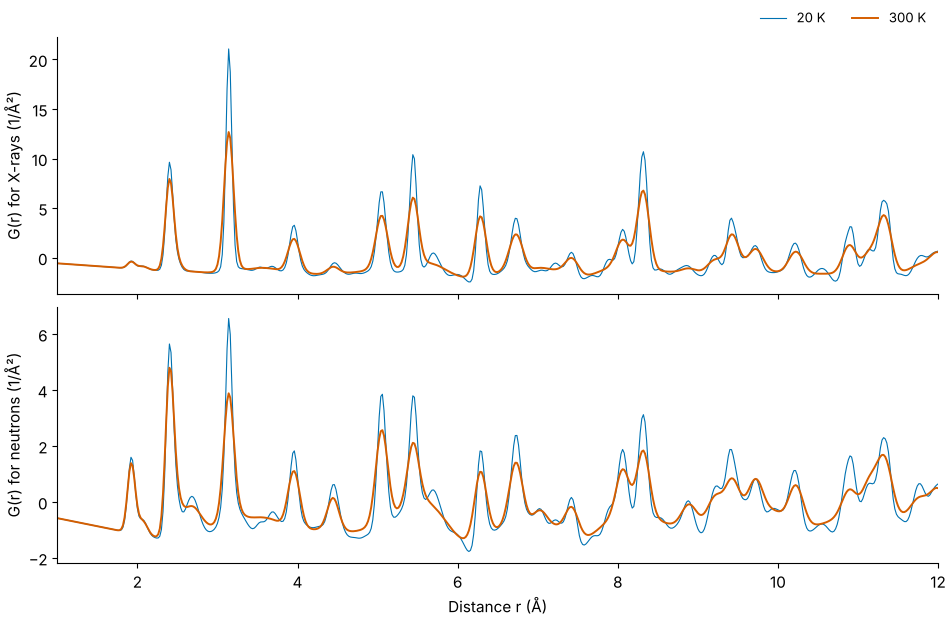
The reduced pair distribution function of S27 at 20 and 300 K, weighted for X-rays and for neutrons. The peaks' widths come from harmonic vibration alone, with no instrument's blur.

#### Kinetic energies and isotopes

An atom's kinetic energy K is half of its share of every mode's energy, and its mean force constant is its mass times its mean square angular frequency. K exceeds the classical 3kT/2 by an amount that, when hot, goes as the force constant over the mass, so among one element's sites the stiffest draws the heavy isotopes most. Modes too soft to count elsewhere are given their classical energy here. For a nominal isotope one unit heavier than the element's mean mass m, whether or not it has one, ln β = (K/kT − 3/2)/(m + 1), to first order in the mass. For the first site below at 300 K that is (46.632/25.852 − 1.5)/(19.00 + 1) = 15.19×10⁻³. Between two phases at equilibrium the difference of their 1000 ln β is the vibrational part of the fractionation, per thousand. In the heaviest elements the nucleus's size matters more.

| Element | Atoms | Nearest neighbour (Å) | K at 20 K (meV) | K at 300 K | K at 600 K | Force constant (N/m) | 1000 ln β at 300 K | At 600 K |
| --- | --- | --- | --- | --- | --- | --- | --- | --- |
| F | 1 | 1.919 | 25.556 | 46.632 | 81.764 | 130 | 15.19 | 4.07 |
| F | 1 | 1.917 | 24.836 | 46.507 | 81.710 | 129 | 14.95 | 4.02 |
| F | 1 | 1.948 | 24.521 | 45.901 | 81.336 | 116 | 13.78 | 3.66 |
| F | 1 | 1.922 | 26.286 | 46.713 | 81.796 | 131 | 15.35 | 4.10 |
| F | 1 | 1.924 | 25.215 | 46.450 | 81.661 | 127 | 14.84 | 3.97 |
| F | 1 | 1.936 | 26.184 | 46.473 | 81.648 | 126 | 14.88 | 3.96 |
| S | 1 | 2.089 | 21.307 | 43.893 | 80.218 | 137 | 5.98 | 1.56 |
| S | 1 | 2.434 | 21.815 | 43.742 | 80.113 | 131 | 5.81 | 1.50 |
| S | 1 | 2.046 | 21.961 | 44.237 | 80.407 | 147 | 6.39 | 1.67 |
| S | 1 | 2.048 | 22.197 | 44.749 | 80.690 | 162 | 6.99 | 1.83 |
| S | 1 | 2.440 | 20.782 | 43.421 | 79.947 | 123 | 5.43 | 1.40 |
| S | 1 | 2.465 | 20.949 | 43.363 | 79.912 | 121 | 5.36 | 1.38 |
| S | 1 | 2.076 | 22.238 | 44.166 | 80.356 | 144 | 6.30 | 1.64 |
| S | 1 | 2.063 | 22.690 | 44.344 | 80.456 | 150 | 6.51 | 1.70 |
| S | 1 | 2.394 | 31.952 | 47.574 | 82.122 | 235 | 10.29 | 2.67 |
| S | 1 | 2.398 | 31.837 | 47.513 | 82.089 | 233 | 10.22 | 2.65 |
| S | 1 | 2.398 | 31.892 | 47.542 | 82.104 | 234 | 10.25 | 2.66 |
| S | 1 | 2.391 | 32.171 | 47.689 | 82.184 | 238 | 10.43 | 2.71 |
| S | 1 | 2.395 | 31.897 | 47.547 | 82.107 | 234 | 10.26 | 2.66 |
| S | 1 | 2.397 | 31.786 | 47.487 | 82.075 | 233 | 10.19 | 2.64 |
| S | 1 | 2.063 | 21.297 | 44.605 | 80.626 | 159 | 6.82 | 1.80 |
| S | 1 | 2.048 | 21.942 | 44.843 | 80.749 | 165 | 7.10 | 1.87 |
| S | 1 | 2.418 | 21.151 | 43.516 | 79.995 | 125 | 5.54 | 1.43 |
| S | 1 | 2.046 | 22.259 | 44.752 | 80.701 | 163 | 6.99 | 1.84 |
| S | 1 | 2.392 | 32.224 | 47.717 | 82.199 | 239 | 10.46 | 2.72 |
| S | 1 | 2.400 | 31.575 | 47.376 | 82.015 | 230 | 10.06 | 2.61 |
| S | 1 | 2.401 | 31.682 | 47.430 | 82.044 | 231 | 10.12 | 2.63 |
| S | 1 | 2.395 | 31.874 | 47.536 | 82.101 | 234 | 10.25 | 2.66 |
| S | 1 | 2.400 | 31.718 | 47.452 | 82.056 | 232 | 10.15 | 2.63 |
| S | 1 | 2.396 | 31.796 | 47.489 | 82.076 | 233 | 10.19 | 2.64 |
| Sb | 1 | 1.917 | 13.908 | 42.298 | 79.438 | 372 | 1.11 | 0.30 |
| Sb | 1 | 2.465 | 10.817 | 40.371 | 78.369 | 158 | 0.50 | 0.13 |
| Sb | 1 | 2.448 | 11.074 | 40.490 | 78.432 | 170 | 0.54 | 0.14 |
| Sb | 1 | 2.434 | 11.531 | 40.536 | 78.455 | 175 | 0.55 | 0.14 |
| Sb | 1 | 2.418 | 11.004 | 40.467 | 78.421 | 168 | 0.53 | 0.14 |
| Sb | 1 | 1.922 | 13.711 | 42.200 | 79.383 | 361 | 1.08 | 0.29 |
| W | 1 | 2.394 | 16.855 | 41.901 | 79.161 | 472 | 0.65 | 0.17 |
| W | 1 | 2.395 | 16.855 | 41.905 | 79.164 | 473 | 0.65 | 0.17 |
| W | 1 | 2.395 | 16.884 | 41.913 | 79.167 | 474 | 0.66 | 0.17 |
| W | 1 | 2.398 | 16.800 | 41.886 | 79.153 | 470 | 0.65 | 0.17 |
| W | 1 | 2.391 | 16.866 | 41.906 | 79.164 | 473 | 0.65 | 0.17 |
| W | 1 | 2.392 | 16.884 | 41.916 | 79.170 | 475 | 0.66 | 0.17 |

### Limits

As a test, six supercells were drawn from the harmonic phonons' own distribution of displacements, with zero-point motion. This is the rms force that the harmonic constants miss in them, as a share of the whole, at the first of 100, 300 and 600 K where it passes 40%. A large share need not shift an element's mean frequency much.

| T (K) | All atoms of S27 | F | S | Sb | W |
| --- | --- | --- | --- | --- | --- |
| 300 | 33% | 51% | 31% | 42% | 14% |

The motion is harmonic, so the peaks are symmetric. These values have no error bar of their own. With the force constants interpolated between the supercell's own wave vectors, S27 has imaginary modes down to 0.14i THz, which are left out of any sum that meets them. At q = (1/11, −2/11, −1/11) in the conventional cell's reciprocal axes, interpolation gives 0.14i THz, and a supercell that holds that wave vector gives 0.29 THz. So that mode is an artefact of the interpolation. For F in S27 51% of the rms force isn't harmonic at 300 K, so that element's motion is rough from there. No separate long-range electric term is added to the phonons, so the splitting of longitudinal from transverse optical modes is missing at Γ and rough near it.
